# Simulated properties of Mg3TeI10, polymorph S2

The nominal charges in Mg3TeI10 are Mg +2, Te +4 and I -1. A structure search gave the polymorphs and their orderings their names. “The learned potential” is the interatomic potential of that search. These logs supplement a report on the compound, whose other calculations supply the inputs that aren't derived here.

S2, an ordered state, as relaxed in r²SCAN+rVV10 with no U, in fractional coordinates:
P-1; a 7.222, b 11.041, c 14.383, α 105.8, β 90.4, γ 109.1
Mg 2i 0.800 0.101 0.000
Mg 2i 0.398 0.300 0.000
Mg 1c 0.000 0.500 0.000
Mg 1h 0.500 0.500 0.500
Te 2i 0.114 0.728 0.500
I 2i 0.704 0.250 0.879
I 2i 0.490 0.148 0.120
I 2i 0.612 0.046 0.375
I 2i 0.091 0.349 0.120
I 2i 0.209 0.251 0.376
I 2i 0.790 0.449 0.372
I 2i 0.408 0.650 0.376
I 2i 0.692 0.548 0.121
I 2i 0.015 0.853 0.375
I 2i 0.105 0.052 0.879
Mg has 6 I at 2.88–2.95 Å; Te has 6 I at 2.77–3.24 Å.
By those neighbours, the Mg polyhedra share edges with one another and form isolated groups and sheets; the Te polyhedra share edges with one another and form isolated groups. All the bonds between cations and anions together form chains and sheets.

A calculation below may use another cell or other axes, or relax the structure again.

## Thermal expansion and heat capacity of polymorph S2

The phonons here are calculated in the learned interatomic potential that was used for the structure search.

A harmonic crystal doesn't expand. A real one does because its frequencies change with strain, so that straining it can lower the phonons' free energy at the cost of some elastic energy. Two routes are taken. The first expands to first order about the static structure, which gives every direction. The second finds the least of the free energy over several volumes, which also gives the bulk modulus against temperature, but it keeps the static shape of the cell at each volume. Neither includes the change of frequency that the phonons' own amplitudes bring.

### Polymorph S2

The structure (P-1, 28 atoms) was taken from DFT and relaxed again in the learned potential, since phonons need a structure at rest in the forces that are used. Its volume went from 37.032 to 36.002 Å³ per atom, a change of −2.8%, and the furthest that an atom moved within the cell was 0.030 Å. The conventional cell is then a = 7.166, b = 10.955 and c = 14.207 Å, with α = 105.9°, β = 90.2° and γ = 109.1°.

The force constants come from moving each of the 28 atoms of the primitive cell by ±0.02 Å along three axes, in a supercell of 168 atoms whose shortest repeat is 18.4 Å. On a mesh of 12×8×6 wave vectors, which avoids Γ, the frequencies reach 8.34 THz and average 3.16 THz. As interpolated, the lowest is imaginary, at 0.14i THz, and the 0.03% of the modes that are imaginary or under 0.1 THz are left out of every sum.

The softest interpolated modes were calculated again in supercells that hold their wave vectors, which are given in the conventional cell's reciprocal axes.

| q | Atoms in the supercell | Lowest mode as interpolated (THz) | Calculated directly (THz) |
| --- | --- | --- | --- |
| (0, 0, −1/3) | 84 | 0.21i | 0.25 |
| (0, 0, 1/2) | 56 | 0.16i | 0.35 |
| (0, 0, 3/8) | 224 | 0.22i | 0.28 |

The mesh's modes are spread as follows, per atom of the crystal. Each mode is divided among the elements by their shares of its kinetic energy.

| Frequency (THz) | All | Mg | Te | I |
| --- | --- | --- | --- | --- |
| 0.00 to 0.28 | 0.0036 | 0.0002 | 0.0003 | 0.0031 |
| 0.28 to 0.56 | 0.0258 | 0.0011 | 0.0030 | 0.0218 |
| 0.56 to 0.83 | 0.0733 | 0.0026 | 0.0088 | 0.0618 |
| 0.83 to 1.11 | 0.1467 | 0.0049 | 0.0123 | 0.1295 |
| 1.11 to 1.39 | 0.2032 | 0.0055 | 0.0114 | 0.1863 |
| 1.39 to 1.67 | 0.2443 | 0.0080 | 0.0148 | 0.2215 |
| 1.67 to 1.95 | 0.1992 | 0.0114 | 0.0039 | 0.1838 |
| 1.95 to 2.22 | 0.3894 | 0.0090 | 0.0115 | 0.3688 |
| 2.22 to 2.50 | 0.2768 | 0.0072 | 0.0072 | 0.2624 |
| 2.50 to 2.78 | 0.1203 | 0.0037 | 0.0060 | 0.1106 |
| 2.78 to 3.06 | 0.2099 | 0.0047 | 0.0107 | 0.1946 |
| 3.06 to 3.34 | 0.1786 | 0.0004 | 0.0001 | 0.1780 |
| 3.34 to 3.61 | 0.0791 | 0.0021 | 0.0040 | 0.0731 |
| 3.61 to 3.89 | 0.0221 | 0.0045 | 0.0094 | 0.0082 |
| 3.89 to 4.17 | 0.0179 | 0.0024 | 0.0095 | 0.0060 |
| 4.17 to 4.45 | 0.0115 | 0.0010 | 0.0067 | 0.0038 |
| 4.45 to 4.73 | 0.0063 | 0.0007 | 0.0037 | 0.0020 |
| 4.73 to 5.00 | 0.0229 | 0.0007 | 0.0112 | 0.0110 |
| 5.00 to 5.28 | 0.1727 | 0.0885 | 0.0367 | 0.0476 |
| 5.28 to 5.56 | 0.1539 | 0.1001 | 0.0243 | 0.0294 |
| 5.56 to 5.84 | 0.0453 | 0.0356 | 0.0036 | 0.0061 |
| 5.84 to 6.12 | 0.0880 | 0.0746 | 0.0045 | 0.0089 |
| 6.12 to 6.39 | 0.0578 | 0.0454 | 0.0062 | 0.0063 |
| 6.39 to 6.67 | 0.0232 | 0.0207 | 0.0004 | 0.0021 |
| 6.67 to 6.95 | 0.0283 | 0.0259 | 0.0003 | 0.0021 |
| 6.95 to 7.23 | 0.0640 | 0.0559 | 0.0030 | 0.0051 |
| 7.23 to 7.51 | 0.0570 | 0.0528 | 0.0005 | 0.0038 |
| 7.51 to 7.79 | 0.0553 | 0.0518 | 0.0002 | 0.0033 |
| 7.79 to 8.06 | 0.0180 | 0.0168 | 0.0001 | 0.0011 |
| 8.06 to 8.34 | 0.0052 | 0.0047 | 0.0000 | 0.0005 |

#### Heat capacity and entropy

With x = hν/kT, a mode adds k·x²eˣ/(eˣ − 1)² to the heat capacity, k[x/(eˣ − 1) − ln(1 − e⁻ˣ)] to the entropy, and hν/2 + kT ln(1 − e⁻ˣ) to the free energy. These are averaged over the mesh, and given per atom. The mean square frequency is 13.71 THz², which corresponds to a Debye temperature of (h/k)·√(5⟨ν²⟩/3) = 229 K.

| T (K) | Free energy (meV) | Energy (meV) | Entropy (k) | Cv (k) | Cv (J/(g K)) |
| --- | --- | --- | --- | --- | --- |
| 0 | 19.60 | 19.60 | 0.0000 | 0.0000 | 0.0000 |
| 30 | 19.15 | 20.56 | 0.5451 | 0.9992 | 0.0791 |
| 40 | 18.54 | 21.59 | 0.8855 | 1.3690 | 0.1084 |
| 50 | 17.63 | 22.90 | 1.2231 | 1.6556 | 0.1311 |
| 75 | 14.14 | 27.03 | 1.9946 | 2.1378 | 0.1693 |
| 100 | 9.12 | 31.96 | 2.6516 | 2.4188 | 0.1916 |
| 125 | 2.78 | 37.37 | 3.2111 | 2.5892 | 0.2051 |
| 150 | −4.67 | 43.08 | 3.6935 | 2.6973 | 0.2136 |
| 200 | −22.36 | 54.99 | 4.4881 | 2.8184 | 0.2232 |
| 250 | −43.12 | 67.28 | 5.1243 | 2.8799 | 0.2281 |
| 300 | −66.36 | 79.77 | 5.6528 | 2.9149 | 0.2309 |
| 350 | −91.72 | 92.38 | 6.1039 | 2.9366 | 0.2326 |
| 400 | −118.88 | 105.07 | 6.4970 | 2.9509 | 0.2337 |
| 450 | −147.64 | 117.80 | 6.8451 | 2.9609 | 0.2345 |
| 500 | −177.82 | 130.58 | 7.1575 | 2.9680 | 0.2351 |
| 600 | −241.90 | 156.20 | 7.6995 | 2.9774 | 0.2358 |
| 700 | −310.28 | 181.88 | 8.1590 | 2.9831 | 0.2363 |
| 800 | −382.34 | 207.60 | 8.5576 | 2.9869 | 0.2366 |
| 900 | −457.63 | 233.36 | 8.9095 | 2.9894 | 0.2368 |
| 1000 | −535.79 | 259.12 | 9.2246 | 2.9913 | 0.2369 |

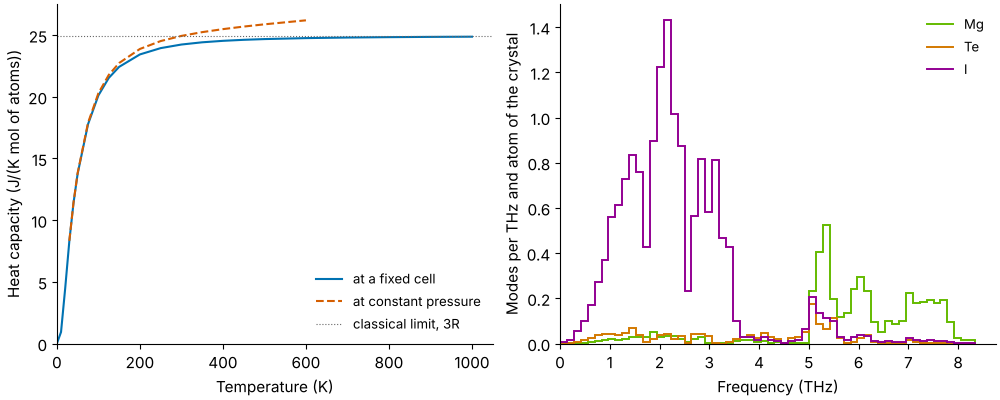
The lattice's heat capacity in S2 (left), and the density of the phonons from which it comes, divided among the elements by their shares of each mode's kinetic energy (right). The curve at constant pressure ends before the strain from warming passes 1.7% in the mean or 3% in one direction.

#### Stiffness

The cell was strained by ±0.6% in each of the six Voigt directions, with shears as engineering strains, and its atoms were relaxed each time. x, y and z are the Cartesian axes in which the conventional cell's unit vectors are a = (1.000, 0.000, 0.000), b = (−0.327, 0.945, 0.000), c = (−0.004, −0.292, 0.957). Stresses are in GPa, and positive in tension.

| Strain | xx | yy | zz | yz | xz | xy | Energy (meV/atom) | Largest shift (Å) |
| --- | --- | --- | --- | --- | --- | --- | --- | --- |
| +xx | 0.245 | 0.071 | 0.034 | 0.000 | −0.008 | 0.000 | 0.167 | 0.009 |
| −xx | −0.256 | −0.075 | −0.036 | 0.000 | 0.009 | 0.000 | 0.172 | 0.009 |
| +yy | 0.071 | 0.234 | 0.036 | 0.000 | 0.008 | 0.000 | 0.160 | 0.011 |
| −yy | −0.074 | −0.250 | −0.039 | 0.000 | −0.009 | 0.000 | 0.167 | 0.010 |
| +zz | 0.033 | 0.036 | 0.128 | 0.000 | 0.001 | 0.000 | 0.089 | 0.008 |
| −zz | −0.037 | −0.040 | −0.140 | 0.000 | −0.001 | 0.000 | 0.094 | 0.008 |
| +yz | 0.000 | 0.000 | −0.002 | 0.031 | −0.001 | 0.006 | 0.022 | 0.010 |
| −yz | 0.000 | 0.000 | −0.002 | −0.032 | −0.001 | −0.007 | 0.022 | 0.010 |
| +xz | −0.008 | 0.008 | −0.001 | 0.000 | 0.032 | 0.000 | 0.022 | 0.009 |
| −xz | 0.008 | −0.009 | −0.003 | 0.000 | −0.031 | 0.000 | 0.022 | 0.009 |
| +xy | −0.002 | −0.001 | 0.000 | 0.006 | 0.000 | 0.088 | 0.060 | 0.008 |
| −xy | −0.002 | −0.001 | 0.000 | −0.007 | 0.000 | −0.088 | 0.060 | 0.008 |

Each column of the stiffness is the difference between two such stresses over 0.012. So C₁₁ = (0.245 − (−0.256))/0.012 = 41.8 GPa. Making the matrix symmetric and giving it the relaxed structure's symmetry changes no entry by more than 0.1 GPa.

| C (GPa) | xx | yy | zz | yz | xz | xy |
| --- | --- | --- | --- | --- | --- | --- |
| xx | 41.8 | 12.1 | 5.9 | 0.0 | −1.3 | 0.0 |
| yy | 12.1 | 40.3 | 6.3 | 0.0 | 1.4 | 0.0 |
| zz | 5.9 | 6.3 | 22.4 | 0.0 | 0.2 | 0.0 |
| yz | 0.0 | 0.0 | 0.0 | 5.2 | 0.0 | 1.1 |
| xz | −1.3 | 1.4 | 0.2 | 0.0 | 5.3 | 0.0 |
| xy | 0.0 | 0.0 | 0.0 | 1.1 | 0.0 | 14.7 |

Its least eigenvalue is 5.1 GPa, so it resists every strain. Its inverse is the compliance S, and one over the sum of S's upper left nine entries is the static bulk modulus under even pressure, 15.2 GPa.

#### Grüneisen parameters

The force constants were calculated again in each of the twelve strained cells. A mode with eigenvector e and angular frequency ω then has γᵢ = −⟨e|∂D/∂εᵢ|e⟩/(2ω²) = −∂ln ω/∂εᵢ, where D is the dynamical matrix, and its volume parameter is the mean of γ along x, y and z. The optical modes at Γ are these. Modes within 0.005 THz share their mean. No separate long-range electric term is added to the phonons, so the splitting of longitudinal from transverse optical modes is missing at Γ and rough near it.

| Mode | THz | Mostly | γ xx | γ yy | γ zz | γ volume |
| --- | --- | --- | --- | --- | --- | --- |
| 4 | 0.52 | I 85% | 2.79 | 1.60 | 8.81 | 4.40 |
| 5 | 0.53 | I 85% | 1.76 | 2.47 | 8.81 | 4.35 |
| 6 | 0.99 | I 88% | 1.95 | 1.84 | 4.40 | 2.73 |
| 7 | 1.09 | I 85% | 2.59 | 2.62 | 8.48 | 4.56 |
| 8 | 1.11 | I 98% | 2.24 | 2.48 | 2.49 | 2.40 |
| 9 | 1.12 | I 84% | 3.39 | 1.38 | 0.78 | 1.85 |
| 10 | 1.24 | I 97% | 1.11 | 1.78 | 1.15 | 1.35 |
| 11 | 1.30 | I 95% | 1.15 | 2.02 | 0.71 | 1.29 |
| 12 | 1.35 | I 95% | 2.66 | 0.87 | 0.83 | 1.45 |
| 13 | 1.36 | I 95% | 4.52 | 3.29 | 1.42 | 3.08 |
| 14 | 1.45 | I 93% | 1.05 | 1.78 | 2.14 | 1.66 |
| 15 | 1.47 | I 92% | 0.93 | 1.67 | 2.07 | 1.56 |
| 16 | 1.54 | I 87% | 1.15 | 1.88 | 1.65 | 1.56 |
| 17 | 1.57 | I 79% | 1.46 | 2.43 | 1.12 | 1.67 |
| 18 | 1.59 | I 89% | 1.01 | 1.97 | 0.59 | 1.19 |
| 19 | 1.69 | I 96% | 1.97 | 2.92 | 1.10 | 2.00 |
| 20 | 1.86 | I 96% | 1.41 | 0.30 | 0.73 | 0.81 |
| 21 | 1.88 | I 95% | 2.06 | 1.13 | 0.27 | 1.15 |
| 22 | 1.89 | I 95% | 1.51 | 0.54 | 0.49 | 0.84 |
| 23 | 1.92 | I 91% | 1.80 | 0.79 | 0.36 | 0.98 |
| 24 | 1.94 | I 92% | 1.39 | 0.70 | 0.67 | 0.92 |
| 25 | 1.94 | I 93% | 1.15 | 0.52 | 0.87 | 0.85 |
| 26 | 1.95 | I 95% | 0.07 | 1.41 | 0.89 | 0.79 |
| 27 | 1.97 | I 99% | 1.52 | 0.11 | 1.18 | 0.94 |
| 28 | 2.00 | I 84% | 0.03 | 0.78 | 1.04 | 0.62 |
| 29 | 2.05 | I 85% | 0.60 | 1.20 | 0.72 | 0.84 |
| 30 | 2.05 | I 98% | 0.60 | 1.20 | 0.72 | 0.84 |
| 31 | 2.07 | I 98% | 1.03 | 2.04 | 0.40 | 1.16 |
| 32 | 2.18 | I 98% | 1.76 | 0.91 | 1.03 | 1.24 |
| 33 | 2.22 | I 92% | 0.92 | 1.22 | 0.33 | 0.82 |
| 34 | 2.24 | I 97% | 1.30 | 2.45 | 0.74 | 1.50 |
| 35 | 2.25 | I 95% | 1.07 | 2.29 | 0.72 | 1.36 |
| 36 | 2.29 | I 91% | 1.18 | 1.92 | 0.97 | 1.36 |
| 37 | 2.29 | I 97% | 1.18 | 1.92 | 0.97 | 1.36 |
| 38 | 2.34 | I 95% | 1.65 | 0.73 | 1.32 | 1.24 |
| 39 | 2.35 | I 95% | 1.38 | 0.71 | 1.10 | 1.06 |
| 40 | 2.37 | I 91% | 0.92 | 0.59 | 1.05 | 0.85 |
| 41 | 2.42 | I 90% | 1.18 | 1.06 | 0.59 | 0.95 |
| 42 | 2.43 | I 96% | 1.47 | 0.32 | 0.52 | 0.77 |
| 43 | 2.43 | I 99% | 1.47 | 0.32 | 0.52 | 0.77 |
| 44 | 2.44 | I 95% | 0.73 | 1.09 | 0.46 | 0.76 |
| 45 | 2.45 | I 96% | 1.46 | 0.96 | 0.85 | 1.09 |
| 46 | 2.67 | I 81% | 0.65 | 1.31 | 0.70 | 0.89 |
| 47 | 2.69 | I 94% | 0.42 | 1.55 | 0.54 | 0.84 |
| 48 | 2.71 | I 93% | 0.44 | 1.54 | 0.71 | 0.90 |
| 49 | 2.81 | I 94% | 0.71 | 0.58 | 0.44 | 0.57 |
| 50 | 2.81 | I 94% | 0.67 | 0.58 | 0.46 | 0.57 |
| 51 | 2.90 | I 80% | 0.58 | 1.74 | 0.76 | 1.03 |
| 52 | 2.93 | I 89% | 0.73 | 1.31 | 0.87 | 0.97 |
| 53 | 2.98 | I 99% | 0.74 | 0.71 | 0.66 | 0.70 |
| 54 | 3.14 | I 100% | 0.51 | 1.12 | 0.59 | 0.74 |
| 55 | 3.15 | I 100% | 0.38 | 1.14 | 0.67 | 0.73 |
| 56 | 3.17 | I 100% | 1.56 | 0.74 | 0.44 | 0.91 |
| 57 | 3.17 | I 99% | 1.56 | 0.74 | 0.44 | 0.91 |
| 58 | 3.31 | I 100% | 0.74 | 0.71 | 0.83 | 0.76 |
| 59 | 3.39 | I 99% | 1.16 | 0.03 | 0.22 | 0.47 |
| 60 | 3.48 | I 99% | 1.23 | 0.30 | 0.42 | 0.65 |
| 61 | 3.53 | I 42% | 1.69 | 2.27 | 0.45 | 1.47 |
| 62 | 4.26 | Te 66% | 0.94 | 0.03 | 0.22 | 0.40 |
| 63 | 4.88 | I 58% | −0.02 | 0.26 | 0.23 | 0.16 |
| 64 | 5.02 | Te 51% | 0.15 | 0.43 | 0.25 | 0.28 |
| 65 | 5.07 | Mg 89% | 1.00 | 3.41 | 0.27 | 1.56 |
| 66 | 5.18 | Mg 86% | 3.14 | 1.54 | 0.56 | 1.75 |
| 67 | 5.18 | Mg 87% | 3.14 | 1.54 | 0.56 | 1.75 |
| 68 | 5.28 | Mg 91% | 2.93 | 0.19 | 0.68 | 1.27 |
| 69 | 5.30 | Mg 86% | 0.61 | 3.38 | 0.67 | 1.55 |
| 70 | 5.34 | Te 48% | 0.58 | 0.44 | 0.26 | 0.43 |
| 71 | 5.42 | Mg 89% | 0.27 | 3.01 | 0.88 | 1.39 |
| 72 | 5.49 | Te 54% | 0.13 | 0.42 | 0.27 | 0.27 |
| 73 | 5.85 | Mg 91% | 1.06 | 1.72 | 0.56 | 1.11 |
| 74 | 5.91 | Mg 90% | 0.47 | 2.49 | 0.62 | 1.19 |
| 75 | 5.93 | Mg 91% | 0.56 | 2.24 | 0.66 | 1.15 |
| 76 | 6.15 | Mg 90% | 3.45 | −0.63 | 0.42 | 1.08 |
| 77 | 6.17 | Mg 89% | 3.55 | −0.71 | 0.44 | 1.09 |
| 78 | 6.19 | Mg 65% | 0.62 | 1.18 | 0.22 | 0.67 |
| 79 | 7.01 | Mg 83% | 1.07 | 0.41 | 0.28 | 0.59 |
| 80 | 7.06 | Mg 89% | 1.14 | 0.59 | 0.26 | 0.67 |
| 81 | 7.08 | Mg 95% | 0.92 | 1.13 | 0.29 | 0.78 |
| 82 | 7.22 | Mg 94% | 0.38 | 1.50 | 0.41 | 0.77 |
| 83 | 7.24 | Mg 94% | 0.53 | 1.35 | 0.43 | 0.77 |
| 84 | 8.37 | Mg 90% | 1.12 | 1.15 | −0.02 | 0.75 |

Over the whole mesh, with the branches numbered by frequency at each wave vector:

| Branch | Range (THz) | Mean γ | Its standard deviation | Heat capacity at 300 K (k) | Mostly |
| --- | --- | --- | --- | --- | --- |
| 1 | 0.14i to 0.86 | 3.07 | 1.29 | 0.975 | I 83% |
| 2 | 0.12 to 0.93 | 3.28 | 1.54 | 0.999 | I 84% |
| 3 | 0.23 to 0.99 | 2.96 | 0.89 | 0.999 | I 86% |
| 4 | 0.32 to 1.02 | 2.77 | 0.78 | 0.998 | I 87% |
| 5 | 0.45 to 1.09 | 2.70 | 0.63 | 0.998 | I 88% |
| 6 | 0.76 to 1.14 | 2.59 | 0.67 | 0.998 | I 89% |
| 7 | 0.95 to 1.19 | 2.28 | 0.57 | 0.998 | I 90% |
| 8 | 1.01 to 1.24 | 2.02 | 0.39 | 0.997 | I 91% |
| 9 | 1.06 to 1.26 | 1.93 | 0.33 | 0.997 | I 92% |
| 10 | 1.14 to 1.31 | 1.75 | 0.27 | 0.997 | I 92% |
| 11 | 1.22 to 1.38 | 1.71 | 0.23 | 0.996 | I 92% |
| 12 | 1.28 to 1.42 | 1.79 | 0.34 | 0.996 | I 90% |
| 13 | 1.32 to 1.45 | 1.70 | 0.33 | 0.996 | I 91% |
| 14 | 1.37 to 1.47 | 1.53 | 0.34 | 0.996 | I 90% |
| 15 | 1.40 to 1.52 | 1.41 | 0.19 | 0.995 | I 89% |
| 16 | 1.45 to 1.55 | 1.42 | 0.19 | 0.995 | I 90% |
| 17 | 1.49 to 1.59 | 1.40 | 0.25 | 0.995 | I 92% |
| 18 | 1.52 to 1.64 | 1.29 | 0.15 | 0.995 | I 92% |
| 19 | 1.55 to 1.69 | 1.41 | 0.18 | 0.994 | I 92% |
| 20 | 1.60 to 1.83 | 1.29 | 0.21 | 0.994 | I 91% |
| 21 | 1.64 to 1.90 | 1.09 | 0.22 | 0.993 | I 92% |
| 22 | 1.68 to 1.93 | 0.96 | 0.25 | 0.993 | I 92% |
| 23 | 1.75 to 1.94 | 0.93 | 0.19 | 0.993 | I 93% |
| 24 | 1.80 to 1.97 | 0.99 | 0.14 | 0.992 | I 93% |
| 25 | 1.83 to 1.99 | 1.00 | 0.12 | 0.992 | I 93% |
| 26 | 1.86 to 2.02 | 1.03 | 0.16 | 0.992 | I 94% |
| 27 | 1.90 to 2.05 | 1.03 | 0.19 | 0.992 | I 94% |
| 28 | 1.93 to 2.07 | 1.00 | 0.17 | 0.991 | I 94% |
| 29 | 1.98 to 2.09 | 1.06 | 0.17 | 0.991 | I 95% |
| 30 | 2.00 to 2.13 | 1.03 | 0.16 | 0.991 | I 95% |
| 31 | 2.06 to 2.16 | 1.02 | 0.14 | 0.991 | I 94% |
| 32 | 2.07 to 2.18 | 0.94 | 0.17 | 0.991 | I 93% |
| 33 | 2.09 to 2.22 | 1.01 | 0.14 | 0.990 | I 95% |
| 34 | 2.10 to 2.25 | 1.05 | 0.19 | 0.990 | I 95% |
| 35 | 2.13 to 2.27 | 1.01 | 0.27 | 0.990 | I 95% |
| 36 | 2.15 to 2.30 | 1.11 | 0.22 | 0.990 | I 96% |
| 37 | 2.16 to 2.32 | 1.10 | 0.20 | 0.989 | I 96% |
| 38 | 2.19 to 2.34 | 1.10 | 0.24 | 0.989 | I 96% |
| 39 | 2.20 to 2.36 | 1.07 | 0.21 | 0.989 | I 95% |
| 40 | 2.26 to 2.40 | 1.06 | 0.22 | 0.988 | I 95% |
| 41 | 2.31 to 2.48 | 1.05 | 0.20 | 0.988 | I 95% |
| 42 | 2.37 to 2.50 | 1.13 | 0.12 | 0.988 | I 94% |
| 43 | 2.40 to 2.52 | 1.13 | 0.14 | 0.987 | I 95% |
| 44 | 2.42 to 2.59 | 1.16 | 0.20 | 0.987 | I 95% |
| 45 | 2.44 to 2.70 | 0.84 | 0.16 | 0.986 | I 94% |
| 46 | 2.57 to 2.77 | 0.83 | 0.10 | 0.985 | I 89% |
| 47 | 2.66 to 2.81 | 0.75 | 0.11 | 0.984 | I 91% |
| 48 | 2.70 to 2.83 | 0.71 | 0.12 | 0.984 | I 93% |
| 49 | 2.77 to 2.88 | 0.69 | 0.12 | 0.983 | I 92% |
| 50 | 2.80 to 2.92 | 0.77 | 0.15 | 0.983 | I 92% |
| 51 | 2.88 to 2.95 | 0.96 | 0.09 | 0.982 | I 89% |
| 52 | 2.92 to 2.99 | 0.89 | 0.06 | 0.981 | I 95% |
| 53 | 2.98 to 3.04 | 0.87 | 0.09 | 0.981 | I 95% |
| 54 | 3.08 to 3.18 | 0.81 | 0.08 | 0.979 | I 100% |
| 55 | 3.12 to 3.19 | 0.78 | 0.07 | 0.979 | I 100% |
| 56 | 3.16 to 3.21 | 0.75 | 0.05 | 0.979 | I 100% |
| 57 | 3.17 to 3.25 | 0.81 | 0.08 | 0.978 | I 100% |
| 58 | 3.22 to 3.30 | 0.86 | 0.08 | 0.978 | I 100% |
| 59 | 3.38 to 3.48 | 0.50 | 0.02 | 0.975 | I 98% |
| 60 | 3.42 to 3.51 | 0.57 | 0.07 | 0.975 | I 98% |
| 61 | 3.56 to 4.01 | 1.19 | 0.21 | 0.970 | Te 43% |
| 62 | 4.06 to 4.83 | 0.54 | 0.19 | 0.960 | Te 58% |
| 63 | 4.89 to 5.06 | 0.64 | 0.59 | 0.949 | I 41% |
| 64 | 5.02 to 5.16 | 0.61 | 0.43 | 0.947 | I 39% |
| 65 | 5.06 to 5.18 | 0.96 | 0.51 | 0.946 | Mg 48% |
| 66 | 5.15 to 5.25 | 1.20 | 0.54 | 0.944 | Mg 61% |
| 67 | 5.19 to 5.30 | 1.25 | 0.42 | 0.943 | Mg 67% |
| 68 | 5.26 to 5.33 | 1.35 | 0.25 | 0.942 | Mg 78% |
| 69 | 5.28 to 5.35 | 1.21 | 0.33 | 0.942 | Mg 71% |
| 70 | 5.31 to 5.44 | 1.31 | 0.28 | 0.941 | Mg 79% |
| 71 | 5.39 to 5.56 | 0.90 | 0.50 | 0.939 | Mg 49% |
| 72 | 5.46 to 5.76 | 0.90 | 0.44 | 0.936 | Mg 52% |
| 73 | 5.53 to 6.06 | 1.18 | 0.21 | 0.932 | Mg 84% |
| 74 | 5.76 to 6.13 | 1.07 | 0.14 | 0.928 | Mg 86% |
| 75 | 5.87 to 6.19 | 0.98 | 0.13 | 0.926 | Mg 83% |
| 76 | 5.94 to 6.31 | 0.97 | 0.13 | 0.923 | Mg 82% |
| 77 | 5.98 to 6.72 | 0.91 | 0.12 | 0.920 | Mg 81% |
| 78 | 6.11 to 6.96 | 0.86 | 0.12 | 0.912 | Mg 88% |
| 79 | 6.71 to 7.19 | 0.67 | 0.19 | 0.902 | Mg 89% |
| 80 | 6.88 to 7.43 | 0.64 | 0.12 | 0.898 | Mg 89% |
| 81 | 7.00 to 7.47 | 0.68 | 0.08 | 0.895 | Mg 91% |
| 82 | 7.21 to 7.59 | 0.68 | 0.05 | 0.890 | Mg 93% |
| 83 | 7.29 to 7.78 | 0.68 | 0.05 | 0.885 | Mg 94% |
| 84 | 7.66 to 8.34 | 0.70 | 0.06 | 0.878 | Mg 93% |

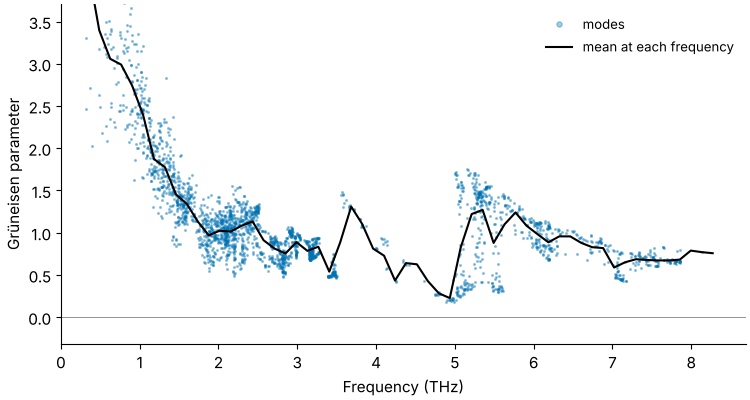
The volume Grüneisen parameters of 2,500 modes of S2 picked at random from the mesh, of which 18 lie outside the plot. A positive one softens as the crystal swells. Modes with a negative one hold 0.0% of the heat capacity at 300 K.

#### Expansion to first order

Warming at a fixed cell builds up a thermal pressure, positive in compression, whose slope with temperature is Σ c·γᵢ/V over the modes, where c is a mode's heat capacity. Letting the cell yield turns that into α = S·Σ c·γ/V. At 300 K, Cv = 2.9149 k per atom and V = 36.002 Å³ per atom, so Cv/V = 1.1178 MPa/K.

| Direction | γ, weighted by heat capacity | Thermal pressure's slope (MPa/K) | α (10⁻⁶/K) |
| --- | --- | --- | --- |
| xx | 1.312 | 1.466 | 23.17 |
| yy | 1.314 | 1.469 | 24.00 |
| zz | 0.965 | 1.079 | 35.38 |
| yz | 0.002 | 0.002 | 0.28 |
| xz | 0.006 | 0.007 | −0.41 |
| xy | 0.000 | 0.000 | −0.06 |

The first three add up to a volume coefficient of 82.6×10⁻⁶/K, and the shears are engineering strains. The tensor's principal values are 23.2, 24.0, 35.4×10⁻⁶/K. Zero-point motion alone swells the static cell by 0.50% in volume. The heat capacity at constant pressure adds T·V·α·C·α, which is 0.0840 k per atom at 300 K.

| T (K) | γ = αBV/Cv | α along a (10⁻⁶/K) | along b | along c | α volume | Volume over the static one (%) | Cp (J/(K mol of atoms)) |
| --- | --- | --- | --- | --- | --- | --- | --- |
| 30 | 1.562 | 9.00 | 9.05 | 20.27 | 39.49 | 0.552 | 8.323 |
| 40 | 1.418 | 11.72 | 11.96 | 24.18 | 49.11 | 0.597 | 11.415 |
| 50 | 1.337 | 13.79 | 14.17 | 26.74 | 56.01 | 0.650 | 13.817 |
| 75 | 1.235 | 17.32 | 17.92 | 30.24 | 66.77 | 0.805 | 17.886 |
| 100 | 1.187 | 19.42 | 20.11 | 31.90 | 72.67 | 0.980 | 20.289 |
| 125 | 1.162 | 20.71 | 21.43 | 32.80 | 76.13 | 1.166 | 21.773 |
| 150 | 1.147 | 21.52 | 22.26 | 33.33 | 78.29 | 1.359 | 22.739 |
| 200 | 1.131 | 22.44 | 23.19 | 33.90 | 80.67 | 1.757 | 23.877 |
| 250 | 1.124 | 22.91 | 23.66 | 34.18 | 81.87 | 2.164 | 24.517 |
| 300 | 1.119 | 23.17 | 23.93 | 34.34 | 82.55 | 2.575 | 24.934 |
| 350 | 1.117 | 23.34 | 24.10 | 34.43 | 82.97 | 2.989 | 25.240 |
| 400 | 1.115 | 23.45 | 24.21 | 34.49 | 83.25 | 3.405 | 25.484 |
| 450 | 1.114 | 23.52 | 24.28 | 34.54 | 83.44 | 3.821 | 25.690 |
| 500 | 1.113 | 23.58 | 24.34 | 34.57 | 83.58 | 4.239 | 25.873 |
| 600 | 1.112 | 23.65 | 24.41 | 34.61 | 83.76 | 5.076 | 26.197 |

Under 30 K the mesh is too coarse for the few modes that count. By 700 K the strain from warming has passed 1.7% in the mean or 3% in one direction, and a theory of first order gives no value.

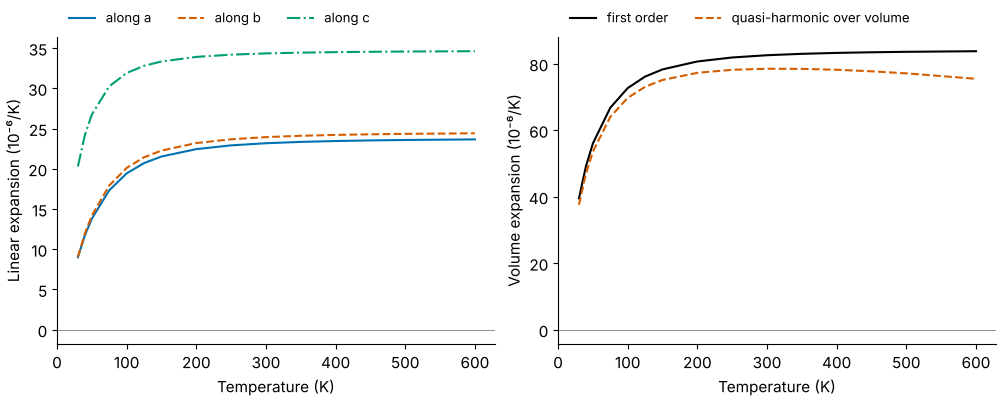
The coefficients of thermal expansion of S2, along the conventional cell's axes to first order (left) and of its volume (right). The first-order curves end before the strain from warming passes 1.7% in the mean or 3% in one direction. The quasi-harmonic curve ends where its least free energy leaves the volumes in the fit, or at 1,000 K.

#### The quasi-harmonic approximation over volume

At each of these volumes the cell's shape and the atoms were relaxed in the static potential, and the phonons were calculated again. Energies are in meV per atom, the static one being measured from the static minimum.

| Change (%) | Volume (Å³/atom) | Static energy | Static pressure (GPa) | Lowest mode (THz) | Mean (THz) | Phonons' free energy at 0 K | 300 K | 600 K | 900 K | In the fit |
| --- | --- | --- | --- | --- | --- | --- | --- | --- | --- | --- |
| −3.5 | 34.741 | 2.35 | 0.632 | 0.01 | 3.266 | 20.26 | −63.22 | −235.74 | −448.45 | yes |
| −2.0 | 35.281 | 0.73 | 0.335 | 0.09i | 3.218 | 19.96 | −64.63 | −238.51 | −452.58 | yes |
| −1.0 | 35.642 | 0.18 | 0.160 | 0.12i | 3.188 | 19.78 | −65.53 | −240.28 | −455.22 | yes |
| 0.0 | 36.002 | 0.00 | 0.000 | 0.14i | 3.160 | 19.60 | −66.35 | −241.87 | −457.58 | yes |
| 1.0 | 36.362 | 0.16 | −0.144 | 0.17i | 3.133 | 19.44 | −67.21 | −243.55 | −460.09 | yes |
| 2.0 | 36.722 | 0.64 | −0.273 | 0.20i | 3.108 | 19.28 | −67.99 | −245.07 | −462.35 | yes |
| 3.5 | 37.262 | 1.85 | −0.441 | 0.24i | 3.075 | 19.08 | −69.10 | −247.26 | −465.62 | yes |
| 5.0 | 37.802 | 3.58 | −0.581 | 0.26i | 3.046 | 18.90 | −70.11 | −249.24 | −468.56 | yes |
| 7.0 | 38.522 | 6.54 | −0.732 | 0.29i | 3.014 | 18.70 | −71.25 | −251.46 | −471.87 | no |
| 9.5 | 39.422 | 11.05 | −0.859 | 0.33i | 2.977 | 18.47 | −72.81 | −254.50 | −476.36 | no |

Modes that are imaginary or under 0.1 THz are left out of the sums, and take their entropy with them. So the fit uses the longest run of volumes round the static one in which a real lowest mode keeps a third of its frequency, the share that is left out changes by under 0.05%, the cell relaxed, and the results lie on smooth curves.

The static energy is fitted by a third-order Birch–Murnaghan curve, which gives the calculated pressures within 0.01 GPa, and the phonons' free energy by a parabola, which misses it at 300 K by at most 0.026 meV per atom. Their sum F is least at the equilibrium volume. There B = V·∂²F/∂V², α = (∂s/∂V)/B with s the entropy, and Cp = Cv + T·V·B·α².

| T (K) | Volume (Å³/atom) | B (GPa) | α volume (10⁻⁶/K) | The same to first order | Cp (J/(K mol of atoms)) |
| --- | --- | --- | --- | --- | --- |
| 0 | 36.1790 | 14.9 | 0.0 | 0.0 | 0.000 |
| 50 | 36.2302 | 14.8 | 53.5 | 56.0 | 13.871 |
| 75 | 36.2838 | 14.6 | 64.0 | 66.8 | 17.929 |
| 100 | 36.3450 | 14.5 | 69.7 | 72.7 | 20.317 |
| 125 | 36.4100 | 14.3 | 73.1 | 76.1 | 21.783 |
| 150 | 36.4781 | 14.2 | 75.1 | 78.3 | 22.730 |
| 200 | 36.6173 | 13.9 | 77.3 | 80.7 | 23.830 |
| 250 | 36.7596 | 13.7 | 78.2 | 81.9 | 24.431 |
| 300 | 36.9042 | 13.5 | 78.5 | 82.6 | 24.806 |
| 350 | 37.0496 | 13.3 | 78.4 | 83.0 | 25.066 |
| 400 | 37.1949 | 13.1 | 78.2 | 83.2 | 25.259 |
| 450 | 37.3403 | 12.9 | 77.7 | 83.4 | 25.411 |
| 500 | 37.4849 | 12.7 | 77.1 | 83.6 | 25.533 |
| 600 | 37.7718 | 12.4 | 75.5 | 83.8 | 25.720 |

By 700 K the least free energy has left the volumes in the fit, and no value is given.

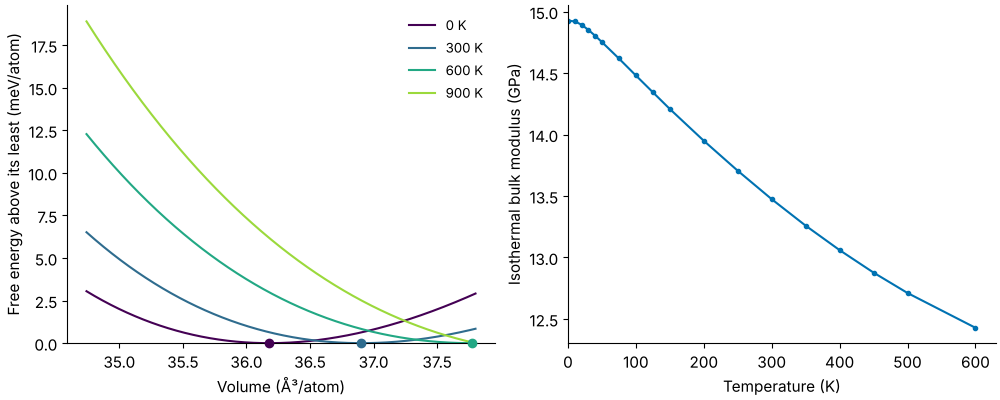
The fitted quasi-harmonic free energy of S2 against volume, each curve measured from its own lowest value, with a dot on each minimum that lies inside the range (left). The bulk modulus is the curvature at the minimum (right).

#### Error bars

The first-order calculation was repeated with a supercell of 84 atoms, a mesh of 8×6×4 and strains of ±1.0%. Its lowest mode is 0.26i THz. At 300 K the two runs give the following.

| Run | α along a (10⁻⁶/K) | along b | along c | α volume | γ = αBV/Cv | Static B (GPa) | Cp (J/(K mol of atoms)) | Entropy (J/(K mol of atoms)) |
| --- | --- | --- | --- | --- | --- | --- | --- | --- |
| Main | 23.17 | 23.93 | 34.34 | 82.55 | 1.12 | 15.16 | 24.93 | 47.00 |
| Repeated | 23.31 | 23.36 | 36.90 | 85.37 | 1.16 | 15.17 | 24.97 | 47.02 |

The fit over volume was repeated without an outer volume.

| Fit | B (GPa) | α volume (10⁻⁶/K) |
| --- | --- | --- |
| All volumes | 13.47 | 78.48 |
| Without the smallest | 13.47 | 78.54 |
| Without the largest | 13.41 | 79.29 |

| Value | Source | Arithmetic | Change |
| --- | --- | --- | --- |
| Volume expansion, first order (10⁻⁶/K) | supercell, mesh and strain | 85.37 − 82.55 | 2.82 |
| Volume expansion, first order (10⁻⁶/K) | the two theories | 78.48 − 82.55 | −4.07 |
| Volume expansion, quasi-harmonic over volume (10⁻⁶/K) | the two theories | 82.55 − 78.48 | 4.07 |
| Volume expansion, quasi-harmonic over volume (10⁻⁶/K) | the fit's range | 79.29 − 78.48 | 0.81 |
| Grüneisen parameter, αBV/Cv | supercell, mesh and strain | 1.16 − 1.12 | 0.04 |
| Grüneisen parameter, αBV/Cv | the two theories | −4.07 × 0.0136, which is BV/Cv in 10⁶ K | −0.06 |
| Cp (J/(K mol of atoms)) | supercell, mesh and strain | 24.97 − 24.93 | 0.04 |
| Cp (J/(K mol of atoms)) | the expansion's bar | 2 × 4.95/82.55 × 0.70, which is Cp − Cv | 0.08 |
| Vibrational entropy (J/(K mol of atoms)) | supercell, mesh and strain | 47.02 − 47.00 | 0.02 |
| Static bulk modulus (GPa) | supercell, mesh and strain | 15.17 − 15.16 | 0.01 |
| Bulk modulus, quasi-harmonic over volume (GPa) | the fit's range | 13.41 − 13.47 | −0.06 |

A value's bar is the root of the sum of the squares of its changes, and at least one in the last place that is printed.

### The polymorph's values

| At 300 K | Value | Error bar | The bar covers |
| --- | --- | --- | --- |
| Volume expansion, first order (10⁻⁶/K) | 82.6 | ±5.0 | supercell, mesh and strain; the two theories |
| Volume expansion, quasi-harmonic over volume (10⁻⁶/K) | 78.5 | ±4.1 | the two theories; the fit's range |
| Grüneisen parameter, αBV/Cv | 1.12 | ±0.07 | supercell, mesh and strain; the two theories |
| Cp (J/(K mol of atoms)) | 24.93 | ±0.09 | supercell, mesh and strain; the expansion's bar |
| Vibrational entropy (J/(K mol of atoms)) | 47.00 | ±0.02 | supercell, mesh and strain |
| Static bulk modulus (GPa) | 15.2 | ±0.1 | supercell, mesh and strain |
| Bulk modulus, quasi-harmonic over volume (GPa) | 13.5 | ±0.1 | the fit's range |
| Cp (J/(g K)) | 0.238 | ±0.001 | supercell, mesh and strain; the expansion's bar |
| Debye temperature of the hot limit, from the mean square frequency (K) | 229 | not calculated | nothing |

The linear expansion of S2 at 300 K, to first order and in 10⁻⁶/K, is:

| Run | Along a | Along b | Along c | Least principal value | Middle | Greatest |
| --- | --- | --- | --- | --- | --- | --- |
| Main | 23.2 | 23.9 | 34.3 | 23.2 | 24.0 | 35.4 |
| Repeated with other settings | 23.3 | 23.4 | 36.9 | 23.3 | 23.4 | 38.7 |

As a test, six supercells were drawn from the harmonic phonons' own distribution of displacements, with zero-point motion. This is the rms force that the harmonic constants miss in them, as a share of the whole, at the first of 100, 300 and 600 K where it passes 40%. A large share need not shift an element's mean frequency much.

| T (K) | All atoms of S2 | Mg | Te | I |
| --- | --- | --- | --- | --- |
| 600 | 42% | 50% | 34% | 41% |

No bar covers anharmonicity beyond the quasi-harmonic level or the functional's error. With the force constants interpolated between the supercell's own wave vectors, S2 has imaginary modes down to 0.22i THz, which are left out of any sum that meets them. At q = (0, 0, 3/8) in the conventional cell's reciprocal axes, interpolation gives 0.22i THz, and a supercell that holds that wave vector gives 0.28 THz. So that mode is an artefact of the interpolation. In S2 42% of the rms force at 600 K isn't harmonic, so its values at that temperature and above are rough. No separate long-range electric term is added to the phonons, so the splitting of longitudinal from transverse optical modes is missing at Γ and rough near it. Values above room temperature assume that the phase survives.

## Powder patterns and thermal motion of polymorph S2

DFT here is VASP in r²SCAN+rVV10.

The phonons here are calculated in the learned interatomic potential that was used for the structure search.

A powder pattern is how a laboratory would recognise the phase. The lines' places follow from the cell by Bragg's law, λ = 2d sin θ, and their strengths from the structure factor F = Σ f·exp(−2π² g·U·g)·exp(2πi g·r), summed over the atoms. Here g is the reciprocal vector of length 1/d, r an atom's place, U its tensor of mean square displacements, and f its scattering strength. For X-rays f starts at the atomic number and falls with sin θ/λ, and for neutrons it's a fixed length, which doesn't grow with the atomic number. Both come from standard tables for neutral, natural atoms. The wavelength is set to λ = 1.5406 Å (copper Kα₁) throughout.

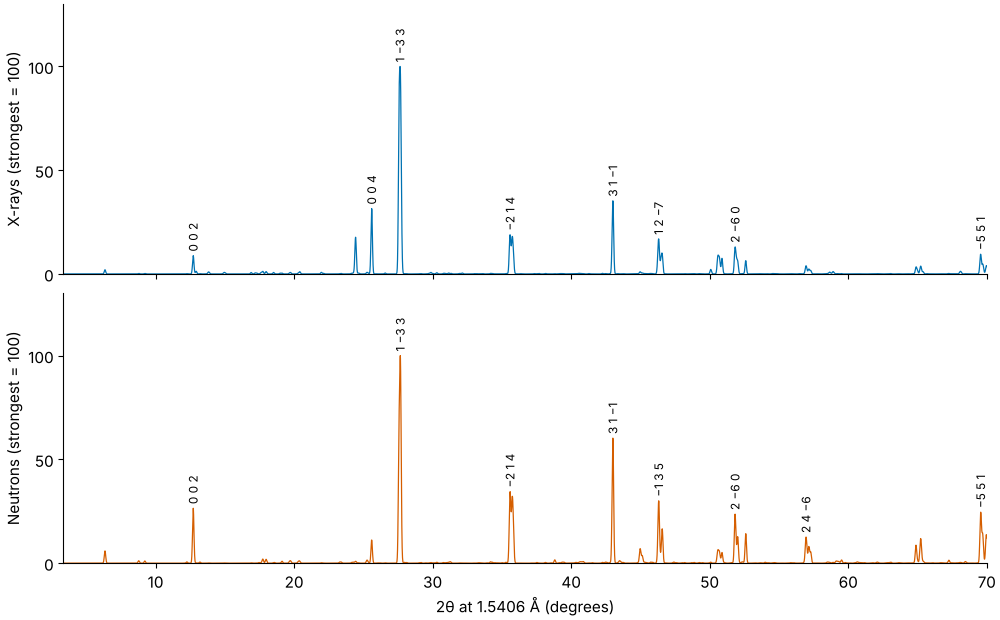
The calculated powder pattern of S2, for X-rays (top) and neutrons (bottom). Lines are given a full width of 0.12°, and some strong peaks are labelled, in the conventional cell of S2, by the reflection that adds the most at their top.

### Polymorph S2

DFT's static cell, in P-1, has a = 7.222, b = 11.041 and c = 14.383 Å, with α = 105.8°, β = 90.4° and γ = 109.1°. The thermal strain comes from the learned potential's phonons in twelve strained cells. To first order it is the elastic compliance times Σ E·γ/V, where E is a mode's energy with its zero-point part, γ its Grüneisen tensor and V the volume. At 300 K that gives 0.73%, 0.76% and 1.05% along a, b and c. The cell then has a = 7.275, b = 11.125 and c = 14.535 Å, with α = 105.8°, β = 90.4° and γ = 109.1°, which is 2.6% larger in volume. The fractional coordinates are left as DFT's.

#### Thermal motion

An atom of mass m has U = Σ E·e·e*/(m·ω²), averaged over the mesh's wave vectors and summed over the branches, where E is a mode's energy with its zero-point part and e the atom's part of its eigenvector. These come from the learned potential's harmonic phonons, on a mesh of 12×8×6. A finite mesh misses a little of the longest waves' motion. At 300 K the distinct sites have the following, in Å², with B = 8π²U for the mean.

| Element and Wyckoff letter | x | y | z | Least U | Middle | Greatest | Mean U | B |
| --- | --- | --- | --- | --- | --- | --- | --- | --- |
| Mg i | 0.7998 | 0.1007 | 0.0003 | 0.0181 | 0.0190 | 0.0275 | 0.0215 | 1.70 |
| Mg i | 0.3984 | 0.2999 | 0.9996 | 0.0180 | 0.0191 | 0.0270 | 0.0214 | 1.69 |
| Mg c | 0.0000 | 0.5000 | 0.0000 | 0.0178 | 0.0193 | 0.0285 | 0.0219 | 1.73 |
| Mg h | 0.5000 | 0.5000 | 0.5000 | 0.0210 | 0.0272 | 0.0292 | 0.0258 | 2.04 |
| Te i | 0.1140 | 0.7281 | 0.5000 | 0.0181 | 0.0199 | 0.0214 | 0.0198 | 1.56 |
| I i | 0.7041 | 0.2504 | 0.8787 | 0.0174 | 0.0182 | 0.0204 | 0.0186 | 1.47 |
| I i | 0.4902 | 0.1481 | 0.1202 | 0.0171 | 0.0182 | 0.0193 | 0.0182 | 1.44 |
| I i | 0.6120 | 0.0461 | 0.3746 | 0.0209 | 0.0339 | 0.0352 | 0.0300 | 2.37 |
| I i | 0.0906 | 0.3485 | 0.1199 | 0.0170 | 0.0182 | 0.0194 | 0.0182 | 1.44 |
| I i | 0.2091 | 0.2514 | 0.3762 | 0.0197 | 0.0233 | 0.0324 | 0.0251 | 1.98 |
| I i | 0.7897 | 0.4488 | 0.3725 | 0.0194 | 0.0217 | 0.0236 | 0.0216 | 1.70 |
| I i | 0.4085 | 0.6500 | 0.3764 | 0.0199 | 0.0220 | 0.0335 | 0.0252 | 1.99 |
| I i | 0.6916 | 0.5476 | 0.1207 | 0.0169 | 0.0184 | 0.0197 | 0.0183 | 1.45 |
| I i | 0.0149 | 0.8533 | 0.3747 | 0.0193 | 0.0340 | 0.0358 | 0.0297 | 2.35 |
| I i | 0.1052 | 0.0520 | 0.8788 | 0.0175 | 0.0182 | 0.0199 | 0.0186 | 1.46 |

| T (K) | Mean U of Mg | Mean U of Te | Mean U of I |
| --- | --- | --- | --- |
| 0 | 0.0044 | 0.0017 | 0.0022 |
| 100 | 0.0087 | 0.0069 | 0.0077 |
| 200 | 0.0153 | 0.0133 | 0.0150 |
| 300 | 0.0222 | 0.0198 | 0.0223 |
| 400 | 0.0293 | 0.0263 | 0.0297 |
| 600 | 0.0437 | 0.0394 | 0.0445 |
| 900 | 0.0653 | 0.0591 | 0.0668 |

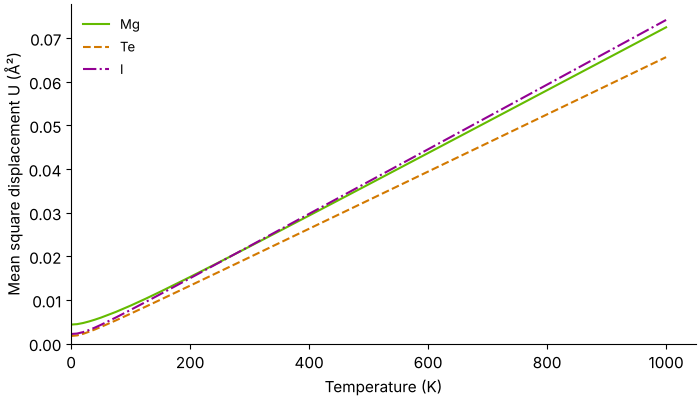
The harmonic mean square displacement along one direction in S2, averaged over directions and over each element's atoms. What remains at 0 K is zero-point motion.

#### The strongest X-ray line, worked through

For 1 −3 3, d = 3.2219 Å, so 2θ = 27.67° and sin θ/λ = 0.1552 per Å. Each element's sum is over its atoms in the calculated cell of 28, and holds their phases and thermal factors.

| Element | f (electrons) | Sum, real part | Imaginary part |
| --- | --- | --- | --- |
| Mg | 9.40 | −5.764 | 0.000 |
| Te | 44.50 | −1.745 | 0.000 |
| I | 45.34 | −16.416 | 0.000 |

Adding f times each sum gives |F| = 876.2 electrons. The line's strength is |F|² times the number of equivalent reflections, 2, times the Lorentz and polarisation factor (1 + cos²2θ)/(sin²θ·cos θ) = 32.1. Neutrons have the same form without the factor 1 + cos²2θ.

#### Lines

From 2θ = 3.1° to 70°, 115 distinct reflections reach 1% of the strongest for X-rays or for neutrons. Reflections that overlap are listed apart.

| h k l | d (Å) | 2θ (°) | Equivalents | X-ray F (electrons) | X-ray strength (strongest = 100) | Neutron F (fm) | Neutron strength (strongest = 100) |
| --- | --- | --- | --- | --- | --- | --- | --- |
| 0 0 1 | 13.9083 | 6.35 | 2 | 45.4 | 5.4 | 10.9 | 13.2 |
| 0 1 0 | 10.0605 | 8.78 | 2 | 23.0 | 0.7 | 6.7 | 2.6 |
| 0 1 −1 | 9.5786 | 9.23 | 2 | 22.8 | 0.6 | 6.6 | 2.3 |
| 0 1 1 | 7.2169 | 12.25 | 2 | 23.6 | 0.4 | 6.8 | 1.4 |
| 0 0 2 | 6.9541 | 12.72 | 2 | 191.4 | 23.7 | 46.2 | 59.4 |
| 1 −1 0 | 6.8459 | 12.92 | 2 | 53.6 | 1.8 | 2.3 | 0.1 |
| 1 0 0 | 6.8372 | 12.94 | 2 | 52.0 | 1.7 | 2.2 | 0.1 |
| 0 1 −2 | 6.7029 | 13.20 | 2 | 23.2 | 0.3 | 6.8 | 1.2 |
| 1 0 −1 | 6.4094 | 13.81 | 2 | 57.6 | 1.8 | 2.8 | 0.2 |
| 1 −1 1 | 6.3791 | 13.87 | 2 | 51.5 | 1.4 | 2.2 | 0.1 |
| −1 1 1 | 5.9299 | 14.93 | 2 | 59.2 | 1.6 | 3.0 | 0.2 |
| 1 0 1 | 5.8947 | 15.02 | 2 | 52.7 | 1.3 | 2.2 | 0.1 |
| 0 2 −1 | 5.2422 | 16.90 | 2 | 70.7 | 1.8 | 4.5 | 0.3 |
| 1 0 −2 | 5.1548 | 17.19 | 2 | 61.2 | 1.3 | 3.3 | 0.2 |
| 1 −1 2 | 5.1197 | 17.31 | 2 | 55.9 | 1.1 | 2.7 | 0.1 |
| 0 2 0 | 5.0303 | 17.62 | 2 | 74.4 | 1.8 | 5.1 | 0.4 |
| 1 1 −1 | 4.9996 | 17.73 | 2 | 67.3 | 1.5 | 12.1 | 2.1 |
| 1 −2 1 | 4.9919 | 17.75 | 2 | 76.7 | 1.9 | 13.0 | 2.4 |
| 1 −2 0 | 4.9361 | 17.96 | 2 | 65.1 | 1.4 | 12.0 | 2.0 |
| 1 1 0 | 4.9263 | 17.99 | 2 | 77.0 | 1.9 | 13.1 | 2.4 |
| 0 2 −2 | 4.7893 | 18.51 | 2 | 79.6 | 1.9 | 5.6 | 0.4 |
| 0 0 3 | 4.6361 | 19.13 | 2 | 25.8 | 0.2 | 12.6 | 2.0 |
| 1 1 −2 | 4.5108 | 19.66 | 2 | 59.7 | 0.9 | 11.3 | 1.5 |
| 1 −2 2 | 4.4921 | 19.75 | 2 | 78.6 | 1.6 | 13.5 | 2.1 |
| −1 2 1 | 4.3729 | 20.29 | 2 | 55.3 | 0.8 | 10.8 | 1.3 |
| 1 1 1 | 4.3542 | 20.38 | 2 | 77.0 | 1.5 | 13.3 | 2.0 |
| 0 2 1 | 4.3441 | 20.43 | 2 | 84.9 | 1.8 | 6.2 | 0.4 |
| 0 2 −3 | 4.0441 | 21.96 | 2 | 81.8 | 1.4 | 6.1 | 0.4 |
| 1 −2 3 | 3.7981 | 23.40 | 2 | 56.8 | 0.6 | 11.0 | 1.0 |
| 1 2 −1 | 3.6410 | 24.43 | 2 | 304.1 | 15.7 | 8.5 | 0.6 |
| 1 −3 1 | 3.6407 | 24.43 | 2 | 306.3 | 15.9 | 8.7 | 0.6 |
| 2 −1 0 | 3.6375 | 24.45 | 2 | 319.6 | 17.3 | 10.1 | 0.8 |
| 0 2 2 | 3.6084 | 24.65 | 2 | 85.4 | 1.2 | 6.9 | 0.4 |
| 0 0 4 | 3.4771 | 25.60 | 2 | 743.7 | 84.9 | 59.4 | 25.1 |
| 0 2 −4 | 3.3514 | 26.58 | 2 | 86.2 | 1.1 | 7.0 | 0.3 |
| −2 1 2 | 3.2328 | 27.57 | 2 | 870.2 | 99.4 | 127.1 | 99.7 |
| 1 2 −3 | 3.2317 | 27.58 | 2 | 636.8 | 53.2 | 48.4 | 14.4 |
| −1 3 1 | 3.2290 | 27.60 | 2 | 636.2 | 53.0 | 48.3 | 14.3 |
| 1 −3 3 | 3.2219 | 27.67 | 2 | 876.2 | 100.0 | 127.8 | 100.0 |
| 1 2 1 | 3.2196 | 27.68 | 2 | 875.1 | 99.6 | 127.6 | 99.6 |
| 2 −1 2 | 3.2137 | 27.74 | 2 | 611.5 | 48.4 | 45.4 | 12.6 |
| −2 1 4 | 2.5226 | 35.56 | 2 | 572.2 | 24.8 | 96.2 | 35.5 |
| 1 2 −5 | 2.5204 | 35.59 | 2 | 469.2 | 16.7 | 83.3 | 26.5 |
| −1 3 3 | 2.5179 | 35.63 | 2 | 470.8 | 16.7 | 83.5 | 26.6 |
| 1 −3 5 | 2.5111 | 35.73 | 2 | 543.6 | 22.2 | 92.6 | 32.6 |
| 1 2 3 | 2.5089 | 35.76 | 2 | 540.4 | 21.9 | 92.2 | 32.2 |
| 2 −1 4 | 2.5044 | 35.83 | 2 | 495.8 | 18.3 | 86.8 | 28.4 |
| 0 0 6 | 2.3180 | 38.82 | 2 | 60.5 | 0.2 | 32.1 | 3.4 |
| 0 5 −2 | 2.1027 | 42.98 | 2 | 815.9 | 33.2 | 131.9 | 47.3 |
| 3 1 −1 | 2.1009 | 43.02 | 2 | 828.2 | 34.1 | 133.8 | 48.7 |
| 3 −4 1 | 2.1007 | 43.02 | 2 | 831.9 | 34.4 | 134.4 | 49.1 |
| 3 1 −3 | 2.0149 | 44.95 | 2 | 150.0 | 1.0 | 44.4 | 5.0 |
| −3 4 1 | 2.0141 | 44.97 | 2 | 149.2 | 1.0 | 44.4 | 4.9 |
| 0 5 −4 | 2.0133 | 44.99 | 2 | 109.5 | 0.5 | 38.7 | 3.8 |
| 0 5 0 | 2.0121 | 45.02 | 2 | 106.1 | 0.5 | 38.2 | 3.7 |
| 3 −4 3 | 2.0077 | 45.12 | 2 | 106.0 | 0.5 | 38.5 | 3.7 |
| 3 1 1 | 2.0073 | 45.13 | 2 | 104.0 | 0.5 | 38.2 | 3.6 |
| −2 1 6 | 1.9613 | 46.25 | 2 | 450.0 | 8.5 | 37.1 | 3.3 |
| 1 2 −7 | 1.9594 | 46.30 | 2 | 734.5 | 22.7 | 122.9 | 36.2 |
| −1 3 5 | 1.9577 | 46.34 | 2 | 733.2 | 22.6 | 122.8 | 36.0 |
| 1 −3 7 | 1.9530 | 46.46 | 2 | 467.2 | 9.1 | 39.7 | 3.7 |
| 1 2 5 | 1.9514 | 46.50 | 2 | 466.3 | 9.1 | 39.7 | 3.7 |
| 2 −1 6 | 1.9485 | 46.57 | 2 | 724.5 | 21.8 | 121.8 | 35.1 |
| 2 4 −2 | 1.8205 | 50.06 | 2 | 260.6 | 2.4 | 12.7 | 0.3 |
| 2 −6 2 | 1.8204 | 50.07 | 2 | 259.6 | 2.4 | 12.4 | 0.3 |
| 4 −2 0 | 1.8188 | 50.12 | 2 | 196.3 | 1.4 | 3.3 | 0.0 |
| 3 1 −5 | 1.8036 | 50.57 | 2 | 553.5 | 10.6 | 53.6 | 5.9 |
| −3 4 3 | 1.8026 | 50.60 | 2 | 555.0 | 10.6 | 53.8 | 6.0 |
| 0 5 −6 | 1.8001 | 50.67 | 2 | 575.8 | 11.4 | 57.1 | 6.7 |
| 0 5 2 | 1.7984 | 50.72 | 2 | 574.1 | 11.3 | 57.0 | 6.7 |
| 3 −4 5 | 1.7935 | 50.87 | 2 | 551.9 | 10.4 | 53.6 | 5.9 |
| 3 1 3 | 1.7927 | 50.89 | 2 | 548.9 | 10.2 | 53.3 | 5.8 |
| 2 4 −4 | 1.7631 | 51.81 | 2 | 625.7 | 12.8 | 111.4 | 24.6 |
| −4 2 2 | 1.7627 | 51.83 | 2 | 473.6 | 7.3 | 42.9 | 3.6 |
| 2 −6 0 | 1.7622 | 51.84 | 2 | 630.0 | 12.9 | 112.1 | 24.9 |
| 2 −6 4 | 1.7599 | 51.92 | 2 | 483.1 | 7.6 | 44.6 | 3.9 |
| 2 4 0 | 1.7592 | 51.94 | 2 | 478.3 | 7.4 | 44.1 | 3.8 |
| 4 −2 2 | 1.7565 | 52.02 | 2 | 664.4 | 14.3 | 117.4 | 27.1 |
| 0 0 8 | 1.7385 | 52.60 | 2 | 736.8 | 17.1 | 126.9 | 31.1 |
| −4 2 4 | 1.6164 | 56.92 | 2 | 348.9 | 3.2 | 74.0 | 9.3 |
| 2 4 −6 | 1.6159 | 56.94 | 2 | 421.2 | 4.7 | 84.1 | 12.0 |
| −2 6 2 | 1.6145 | 56.99 | 2 | 420.2 | 4.6 | 84.0 | 12.0 |
| 2 −6 6 | 1.6109 | 57.13 | 2 | 362.2 | 3.4 | 75.6 | 9.7 |
| 2 4 2 | 1.6098 | 57.18 | 2 | 361.4 | 3.4 | 75.3 | 9.6 |
| 4 −2 4 | 1.6068 | 57.29 | 2 | 405.0 | 4.3 | 82.2 | 11.4 |
| −2 1 8 | 1.5730 | 58.64 | 2 | 267.2 | 1.8 | 17.3 | 0.5 |
| 1 −3 9 | 1.5672 | 58.88 | 2 | 255.8 | 1.6 | 15.9 | 0.4 |
| 1 2 7 | 1.5661 | 58.93 | 2 | 253.6 | 1.6 | 15.7 | 0.4 |
| 3 1 −7 | 1.5620 | 59.10 | 2 | 20.8 | 0.0 | 25.5 | 1.0 |
| −3 4 5 | 1.5611 | 59.14 | 2 | 22.2 | 0.0 | 25.7 | 1.1 |
| 0 5 −8 | 1.5583 | 59.25 | 2 | 24.2 | 0.0 | 25.7 | 1.1 |
| 0 5 4 | 1.5566 | 59.32 | 2 | 26.8 | 0.0 | 26.0 | 1.1 |
| 3 −4 7 | 1.5522 | 59.51 | 2 | 59.0 | 0.1 | 31.1 | 1.5 |
| 3 1 5 | 1.5514 | 59.54 | 2 | 59.7 | 0.1 | 31.1 | 1.5 |
| −4 2 6 | 1.4360 | 64.88 | 2 | 596.4 | 7.0 | 113.6 | 18.1 |
| 2 4 −8 | 1.4349 | 64.93 | 2 | 377.2 | 2.8 | 36.4 | 1.9 |
| −2 6 4 | 1.4335 | 65.01 | 2 | 379.0 | 2.8 | 36.7 | 1.9 |
| 2 −6 8 | 1.4298 | 65.20 | 2 | 560.6 | 6.1 | 107.8 | 16.2 |
| 2 4 4 | 1.4286 | 65.26 | 2 | 553.9 | 6.0 | 106.7 | 15.8 |
| 4 −2 6 | 1.4259 | 65.40 | 2 | 366.6 | 2.6 | 34.7 | 1.7 |
| 0 0 10 | 1.3908 | 67.26 | 2 | 156.2 | 0.4 | 44.9 | 2.7 |
| 4 3 −4 | 1.3511 | 69.52 | 2 | 400.6 | 2.7 | 41.8 | 2.2 |
| 1 7 −5 | 1.3509 | 69.53 | 2 | 419.5 | 3.0 | 45.2 | 2.6 |
| 5 0 −3 | 1.3508 | 69.54 | 2 | 502.7 | 4.3 | 101.4 | 13.1 |
| 4 −7 0 | 1.3506 | 69.55 | 2 | 403.5 | 2.8 | 42.1 | 2.3 |
| −5 5 1 | 1.3505 | 69.55 | 2 | 506.6 | 4.4 | 102.2 | 13.3 |
| 1 −8 1 | 1.3503 | 69.56 | 2 | 418.7 | 3.0 | 45.0 | 2.6 |
| 1 −8 5 | 1.3502 | 69.57 | 2 | 494.5 | 4.2 | 99.5 | 12.6 |
| 1 7 −1 | 1.3497 | 69.60 | 2 | 493.2 | 4.1 | 99.2 | 12.5 |
| 4 −7 4 | 1.3481 | 69.69 | 2 | 519.5 | 4.6 | 104.0 | 13.7 |
| 4 3 0 | 1.3479 | 69.71 | 2 | 513.9 | 4.5 | 102.9 | 13.4 |
| 5 −5 3 | 1.3472 | 69.75 | 2 | 359.3 | 2.2 | 35.0 | 1.6 |
| 5 0 1 | 1.3471 | 69.75 | 2 | 356.2 | 2.1 | 34.6 | 1.5 |
| 3 1 −9 | 1.3439 | 69.95 | 2 | 588.6 | 5.8 | 114.3 | 16.5 |
| −3 4 7 | 1.3431 | 69.99 | 2 | 589.6 | 5.8 | 114.5 | 16.5 |

### Limits

As a test, six supercells were drawn from the harmonic phonons' own distribution of displacements, with zero-point motion. This is the rms force that the harmonic constants miss in them, as a share of the whole, at the first of 100, 300 and 600 K where it passes 40%. A large share need not shift an element's mean frequency much.

| T (K) | All atoms of S2 | Mg | Te | I |
| --- | --- | --- | --- | --- |
| 600 | 42% | 50% | 34% | 41% |

Texture, absorption, anomalous scattering and diffuse scattering are left out. With the force constants interpolated between the supercell's own wave vectors, S2 has imaginary modes down to 0.22i THz, which are left out of any sum that meets them. At q = (0, 0, 3/8) in the conventional cell's reciprocal axes, interpolation gives 0.22i THz, and a supercell that holds that wave vector gives 0.28 THz. So that mode is an artefact of the interpolation. In S2 42% of the rms force at 600 K isn't harmonic, so its values at that temperature and above are rough. No separate long-range electric term is added to the phonons, so the splitting of longitudinal from transverse optical modes is missing at Γ and rough near it.
